# Simulated properties of Zn4HI7, polymorph S3

The nominal charges in Zn4HI7 are Zn +2, H -1 and I -1. A structure search gave the polymorphs and their orderings their names. “The learned potential” is the interatomic potential of that search. These logs supplement a report on the compound, whose other calculations supply the inputs that aren't derived here.

S3, an ordered state, as relaxed in r²SCAN+rVV10 with no U, in fractional coordinates:
C2; a 14.021, b 5.163, c 22.586, α 90.0, β 102.6, γ 90.0
Zn 4c 0.193 0.952 0.933
Zn 4c 0.190 0.886 0.700
Zn 4c 0.159 0.364 0.833
Zn 4c 0.230 0.388 0.567
H 4c 0.221 0.158 0.883
I 4c 0.292 0.642 0.795
I 4c 0.092 0.639 0.604
I 4c 0.328 0.140 0.662
I 4c 0.053 0.142 0.737
I 4c 0.649 0.670 0.028
I 4c 0.043 0.657 0.882
I 4c 0.132 0.139 0.471
Zn has 4 H/I at 1.65–2.64 Å.
By those neighbours, the Zn polyhedra share corners with one another and form sheets. All the bonds between cations and anions together form sheets.

A calculation below may use another cell or other axes, or relax the structure again.

## Thermal expansion and heat capacity of polymorph S3

The phonons here are calculated in the learned interatomic potential that was used for the structure search.

A harmonic crystal doesn't expand. A real one does because its frequencies change with strain, so that straining it can lower the phonons' free energy at the cost of some elastic energy. Two routes are taken. The first expands to first order about the static structure, which gives every direction. The second finds the least of the free energy over several volumes, which also gives the bulk modulus against temperature, but it keeps the static shape of the cell at each volume. Neither includes the change of frequency that the phonons' own amplitudes bring.

### Polymorph S3

The structure (C2, 24 atoms) was taken from DFT and relaxed again in the learned potential, since phonons need a structure at rest in the forces that are used. Its volume went from 33.239 to 33.133 Å³ per atom, a change of −0.3%, and the furthest that an atom moved within the cell was 0.030 Å. The conventional cell is then a = 13.918, b = 5.223 and c = 22.435 Å, with α = 90.0°, β = 102.8° and γ = 90.0°.

The force constants come from moving each of the 24 atoms of the primitive cell by ±0.02 Å along three axes, in a supercell of 240 atoms whose shortest repeat is 19.6 Å. On a mesh of 16×12×4 wave vectors, which avoids Γ, the frequencies reach 52.26 THz and average 5.39 THz. As interpolated, the lowest is imaginary, at 0.11i THz, and the 0.02% of the modes that are imaginary or under 0.1 THz are left out of every sum.



The mesh's modes are spread as follows, per atom of the crystal. Each mode is divided among the elements by their shares of its kinetic energy.

| Frequency (THz) | All | H | Zn | I |
| --- | --- | --- | --- | --- |
| 0.00 to 1.74 | 0.9443 | 0.0006 | 0.1906 | 0.7532 |
| 1.74 to 3.48 | 0.6388 | 0.0009 | 0.1445 | 0.4934 |
| 3.48 to 5.23 | 0.6859 | 0.0014 | 0.3144 | 0.3701 |
| 5.23 to 6.97 | 0.4808 | 0.0002 | 0.3480 | 0.1327 |
| 13.94 to 15.68 | 0.0833 | 0.0829 | 0.0001 | 0.0004 |
| 26.13 to 27.87 | 0.0833 | 0.0813 | 0.0020 | 0.0000 |
| 50.52 to 52.26 | 0.0833 | 0.0828 | 0.0005 | 0.0000 |

#### Heat capacity and entropy

With x = hν/kT, a mode adds k·x²eˣ/(eˣ − 1)² to the heat capacity, k[x/(eˣ − 1) − ln(1 − e⁻ˣ)] to the entropy, and hν/2 + kT ln(1 − e⁻ˣ) to the free energy. These are averaged over the mesh, and given per atom. The mean square frequency is 112.50 THz², which corresponds to a Debye temperature of (h/k)·√(5⟨ν²⟩/3) = 657 K.

| T (K) | Free energy (meV) | Energy (meV) | Entropy (k) | Cv (k) | Cv (J/(g K)) |
| --- | --- | --- | --- | --- | --- |
| 0 | 33.45 | 33.45 | 0.0000 | 0.0000 | 0.0000 |
| 30 | 32.91 | 34.48 | 0.6059 | 0.9747 | 0.0845 |
| 40 | 32.25 | 35.45 | 0.9290 | 1.2755 | 0.1106 |
| 50 | 31.32 | 36.66 | 1.2412 | 1.5244 | 0.1322 |
| 75 | 27.86 | 40.47 | 1.9517 | 1.9729 | 0.1710 |
| 100 | 22.98 | 45.03 | 2.5591 | 2.2395 | 0.1942 |
| 125 | 16.89 | 50.05 | 3.0777 | 2.4020 | 0.2082 |
| 150 | 9.77 | 55.34 | 3.5255 | 2.5074 | 0.2174 |
| 200 | −7.08 | 66.45 | 4.2660 | 2.6335 | 0.2283 |
| 250 | −26.79 | 77.96 | 4.8621 | 2.7065 | 0.2346 |
| 300 | −48.84 | 89.73 | 5.3601 | 2.7549 | 0.2388 |
| 350 | −72.87 | 101.68 | 5.7876 | 2.7901 | 0.2419 |
| 400 | −98.63 | 113.77 | 6.1620 | 2.8173 | 0.2442 |
| 450 | −125.92 | 125.95 | 6.4951 | 2.8393 | 0.2462 |
| 500 | −154.56 | 138.23 | 6.7953 | 2.8576 | 0.2477 |
| 600 | −215.44 | 162.98 | 7.3189 | 2.8863 | 0.2502 |
| 700 | −280.48 | 187.95 | 7.7655 | 2.9076 | 0.2521 |
| 800 | −349.11 | 213.08 | 8.1549 | 2.9239 | 0.2535 |
| 900 | −420.90 | 238.33 | 8.5001 | 2.9364 | 0.2546 |
| 1000 | −495.50 | 263.68 | 8.8100 | 2.9463 | 0.2554 |

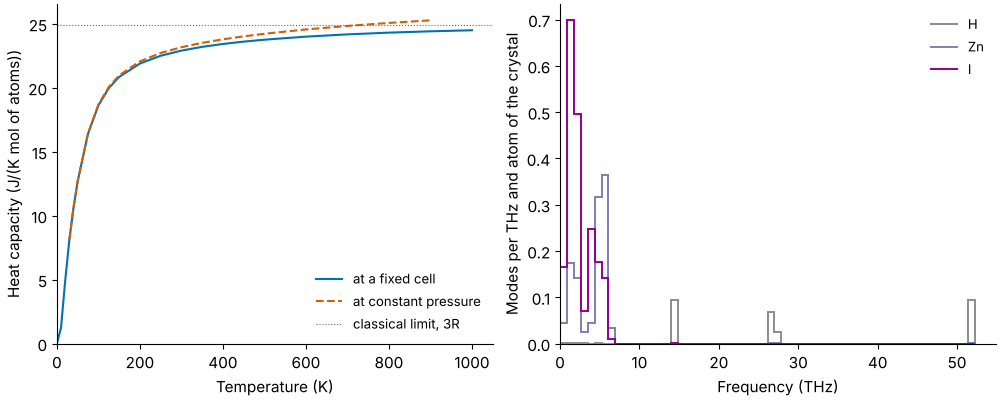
The lattice's heat capacity in S3 (left), and the density of the phonons from which it comes, divided among the elements by their shares of each mode's kinetic energy (right). The curve at constant pressure ends before the strain from warming passes 1.7% in the mean or 3% in one direction.

#### Stiffness

The cell was strained by ±0.6% in each of the six Voigt directions, with shears as engineering strains, and its atoms were relaxed each time. x, y and z are the Cartesian axes in which the conventional cell's unit vectors are a = (1.000, 0.000, 0.001), b = (0.000, 1.000, 0.000), c = (−0.222, 0.000, 0.975). Stresses are in GPa, and positive in tension.

| Strain | xx | yy | zz | yz | xz | xy | Energy (meV/atom) | Largest shift (Å) |
| --- | --- | --- | --- | --- | --- | --- | --- | --- |
| +xx | 0.110 | 0.043 | 0.044 | 0.000 | 0.005 | 0.000 | 0.071 | 0.019 |
| −xx | −0.122 | −0.047 | −0.047 | 0.000 | −0.004 | 0.000 | 0.076 | 0.020 |
| +yy | 0.043 | 0.108 | 0.110 | 0.000 | −0.004 | 0.000 | 0.069 | 0.016 |
| −yy | −0.047 | −0.110 | −0.114 | 0.000 | 0.003 | 0.000 | 0.070 | 0.015 |
| +zz | 0.043 | 0.108 | 0.187 | 0.000 | −0.027 | 0.000 | 0.117 | 0.023 |
| −zz | −0.047 | −0.114 | −0.193 | 0.000 | 0.027 | 0.000 | 0.119 | 0.023 |
| +yz | 0.000 | −0.001 | 0.000 | 0.123 | 0.000 | −0.012 | 0.078 | 0.009 |
| −yz | 0.000 | −0.001 | 0.000 | −0.123 | 0.000 | 0.012 | 0.078 | 0.009 |
| +xz | 0.003 | −0.004 | −0.028 | 0.000 | 0.025 | 0.000 | 0.017 | 0.019 |
| −xz | −0.006 | 0.003 | 0.028 | 0.000 | −0.025 | 0.000 | 0.017 | 0.020 |
| +xy | −0.001 | −0.001 | −0.001 | −0.012 | −0.001 | 0.044 | 0.029 | 0.014 |
| −xy | −0.001 | −0.001 | −0.001 | 0.012 | −0.001 | −0.044 | 0.029 | 0.014 |

Each column of the stiffness is the difference between two such stresses over 0.012. So C₁₁ = (0.110 − (−0.122))/0.012 = 19.3 GPa. Making the matrix symmetric and giving it the relaxed structure's symmetry changes no entry by more than 0.1 GPa.

| C (GPa) | xx | yy | zz | yz | xz | xy |
| --- | --- | --- | --- | --- | --- | --- |
| xx | 19.3 | 7.5 | 7.6 | 0.0 | 0.7 | 0.0 |
| yy | 7.5 | 18.2 | 18.6 | 0.0 | −0.6 | 0.0 |
| zz | 7.6 | 18.6 | 31.7 | 0.0 | −4.6 | 0.0 |
| yz | 0.0 | 0.0 | 0.0 | 20.4 | 0.0 | −2.0 |
| xz | 0.7 | −0.6 | −4.6 | 0.0 | 4.1 | 0.0 |
| xy | 0.0 | 0.0 | 0.0 | −2.0 | 0.0 | 7.4 |

Its least eigenvalue is 2.1 GPa, so it resists every strain. Its inverse is the compliance S, and one over the sum of S's upper left nine entries is the static bulk modulus under even pressure, 13.1 GPa.

#### Grüneisen parameters

The force constants were calculated again in each of the twelve strained cells. A mode with eigenvector e and angular frequency ω then has γᵢ = −⟨e|∂D/∂εᵢ|e⟩/(2ω²) = −∂ln ω/∂εᵢ, where D is the dynamical matrix, and its volume parameter is the mean of γ along x, y and z. The optical modes at Γ are these. Each tensor is given the relaxed structure's symmetry, since a supercell can have less. Modes within 0.005 THz share their mean. No separate long-range electric term is added to the phonons, so the splitting of longitudinal from transverse optical modes is missing at Γ and rough near it.

| Mode | THz | Mostly | γ xx | γ yy | γ zz | γ volume |
| --- | --- | --- | --- | --- | --- | --- |
| 4 | 0.48 | I 78% | 5.00 | 2.34 | 0.53 | 2.62 |
| 5 | 0.51 | I 78% | 3.85 | 2.22 | 0.87 | 2.31 |
| 6 | 0.87 | I 83% | 0.35 | 0.63 | 1.30 | 0.76 |
| 7 | 0.87 | I 82% | 0.35 | 0.63 | 1.30 | 0.76 |
| 8 | 1.02 | I 76% | 2.28 | 1.74 | 0.67 | 1.57 |
| 9 | 1.08 | I 82% | 1.03 | 1.60 | 2.10 | 1.58 |
| 10 | 1.15 | I 83% | 0.40 | 1.71 | 1.55 | 1.22 |
| 11 | 1.19 | I 74% | 1.91 | 1.26 | 0.53 | 1.23 |
| 12 | 1.38 | I 87% | 0.37 | 0.69 | 1.18 | 0.74 |
| 13 | 1.40 | I 85% | 0.48 | 0.46 | 0.44 | 0.46 |
| 14 | 1.49 | I 82% | 0.66 | 0.93 | 1.05 | 0.88 |
| 15 | 1.55 | I 84% | 0.31 | 0.47 | 0.38 | 0.39 |
| 16 | 1.58 | I 78% | 0.22 | 0.68 | 0.20 | 0.36 |
| 17 | 1.63 | I 65% | 0.98 | 0.63 | 0.93 | 0.85 |
| 18 | 1.63 | I 67% | 0.98 | 0.63 | 0.93 | 0.85 |
| 19 | 1.67 | I 81% | 0.44 | 0.61 | 1.12 | 0.72 |
| 20 | 1.72 | I 90% | 0.44 | 1.29 | 1.38 | 1.04 |
| 21 | 1.78 | I 62% | 0.53 | 0.41 | 1.01 | 0.65 |
| 22 | 1.79 | I 81% | 0.50 | 0.67 | 0.97 | 0.71 |
| 23 | 1.84 | I 81% | 0.39 | 0.57 | 0.87 | 0.61 |
| 24 | 1.85 | I 91% | 0.39 | 0.57 | 0.87 | 0.61 |
| 25 | 1.87 | I 92% | 0.23 | 1.13 | 1.64 | 1.00 |
| 26 | 1.87 | I 91% | 0.23 | 1.13 | 1.64 | 1.00 |
| 27 | 2.00 | I 77% | −0.06 | 0.55 | 0.35 | 0.28 |
| 28 | 2.03 | I 70% | −0.15 | 0.31 | 0.36 | 0.18 |
| 29 | 2.06 | I 80% | 0.29 | 0.63 | 0.96 | 0.63 |
| 30 | 2.10 | I 70% | 0.44 | 0.50 | 0.97 | 0.63 |
| 31 | 2.17 | I 77% | 0.46 | 0.54 | 0.78 | 0.60 |
| 32 | 2.19 | I 85% | 0.05 | 0.66 | 0.98 | 0.56 |
| 33 | 2.20 | I 71% | 0.77 | 0.23 | −0.34 | 0.22 |
| 34 | 2.23 | I 74% | 0.69 | 0.34 | −0.08 | 0.31 |
| 35 | 2.27 | I 73% | 0.37 | 0.31 | 0.16 | 0.28 |
| 36 | 2.31 | I 68% | 0.17 | 0.27 | 0.66 | 0.36 |
| 37 | 2.92 | I 71% | 0.33 | 0.35 | 0.39 | 0.36 |
| 38 | 2.93 | I 73% | 0.58 | 0.29 | 0.16 | 0.34 |
| 39 | 3.62 | I 100% | 0.84 | 0.72 | 0.91 | 0.82 |
| 40 | 3.65 | I 100% | 0.97 | 0.86 | 0.96 | 0.93 |
| 41 | 3.71 | I 96% | 0.61 | 0.56 | 0.87 | 0.68 |
| 42 | 3.93 | I 94% | 0.43 | 0.48 | 0.87 | 0.59 |
| 43 | 4.03 | I 64% | 0.39 | 0.11 | 0.47 | 0.32 |
| 44 | 4.14 | I 66% | 0.29 | 0.19 | 0.59 | 0.36 |
| 45 | 4.33 | Zn 57% | 0.86 | −0.04 | 1.43 | 0.75 |
| 46 | 4.50 | Zn 55% | 0.77 | 0.12 | 1.42 | 0.77 |
| 47 | 4.70 | Zn 57% | 0.64 | 0.24 | 1.34 | 0.74 |
| 48 | 4.71 | Zn 65% | 0.49 | 0.78 | 0.51 | 0.60 |
| 49 | 4.78 | Zn 60% | 0.53 | 0.25 | 0.82 | 0.53 |
| 50 | 4.85 | Zn 65% | 0.54 | −0.08 | 1.30 | 0.59 |
| 51 | 4.91 | Zn 66% | 0.29 | 0.35 | 0.64 | 0.43 |
| 52 | 4.94 | Zn 70% | 0.18 | −0.21 | 0.27 | 0.08 |
| 53 | 5.11 | Zn 64% | 0.44 | 0.76 | 0.99 | 0.73 |
| 54 | 5.16 | Zn 67% | 0.30 | 0.91 | 0.84 | 0.69 |
| 55 | 5.30 | Zn 68% | 0.37 | 0.73 | 0.70 | 0.60 |
| 56 | 5.47 | Zn 71% | 0.34 | 0.77 | 0.88 | 0.66 |
| 57 | 5.52 | Zn 66% | 0.46 | 0.92 | 1.37 | 0.92 |
| 58 | 5.56 | Zn 73% | 0.31 | 0.81 | 0.61 | 0.58 |
| 59 | 5.59 | Zn 73% | 0.22 | 0.74 | 0.32 | 0.42 |
| 60 | 5.65 | Zn 72% | 0.39 | 0.64 | 0.65 | 0.56 |
| 61 | 5.70 | Zn 74% | 0.47 | 0.70 | 0.37 | 0.51 |
| 62 | 5.73 | Zn 72% | 0.33 | 0.69 | 0.68 | 0.57 |
| 63 | 5.78 | Zn 72% | 0.49 | 0.71 | 0.39 | 0.53 |
| 64 | 5.87 | Zn 72% | 0.49 | 0.71 | 0.51 | 0.57 |
| 65 | 6.11 | Zn 75% | 0.34 | 0.65 | 0.89 | 0.63 |
| 66 | 6.27 | Zn 79% | 0.17 | 0.60 | 0.97 | 0.58 |
| 67 | 14.52 | H 99% | −0.10 | −0.80 | −0.62 | −0.51 |
| 68 | 14.60 | H 99% | −0.14 | −0.80 | −0.60 | −0.51 |
| 69 | 26.97 | H 98% | 0.25 | 1.37 | 0.90 | 0.84 |
| 70 | 27.07 | H 98% | 0.22 | 1.36 | 0.91 | 0.83 |
| 71 | 51.82 | H 99% | 0.11 | 0.50 | 0.44 | 0.35 |
| 72 | 52.14 | H 99% | 0.11 | 0.49 | 0.42 | 0.34 |

Over the whole mesh, with the branches numbered by frequency at each wave vector:

| Branch | Range (THz) | Mean γ | Its standard deviation | Heat capacity at 300 K (k) | Mostly |
| --- | --- | --- | --- | --- | --- |
| 1 | 0.11i to 0.79 | 1.27 | 2.44 | 0.984 | I 78% |
| 2 | 0.12 to 0.83 | 1.36 | 1.46 | 0.999 | I 79% |
| 3 | 0.21 to 0.88 | 1.59 | 1.29 | 0.999 | I 79% |
| 4 | 0.38 to 0.93 | 1.50 | 1.08 | 0.999 | I 80% |
| 5 | 0.56 to 1.00 | 1.38 | 0.96 | 0.998 | I 80% |
| 6 | 0.66 to 1.04 | 1.35 | 0.86 | 0.998 | I 81% |
| 7 | 0.73 to 1.12 | 1.42 | 0.85 | 0.998 | I 81% |
| 8 | 0.90 to 1.17 | 1.27 | 0.63 | 0.998 | I 81% |
| 9 | 1.01 to 1.24 | 1.04 | 0.44 | 0.997 | I 81% |
| 10 | 1.10 to 1.29 | 0.85 | 0.39 | 0.997 | I 81% |
| 11 | 1.17 to 1.35 | 0.82 | 0.39 | 0.997 | I 81% |
| 12 | 1.24 to 1.39 | 0.61 | 0.30 | 0.996 | I 81% |
| 13 | 1.29 to 1.44 | 0.56 | 0.31 | 0.996 | I 79% |
| 14 | 1.33 to 1.49 | 0.62 | 0.23 | 0.996 | I 78% |
| 15 | 1.34 to 1.57 | 0.63 | 0.23 | 0.996 | I 80% |
| 16 | 1.39 to 1.60 | 0.68 | 0.18 | 0.995 | I 79% |
| 17 | 1.43 to 1.61 | 0.68 | 0.15 | 0.995 | I 79% |
| 18 | 1.45 to 1.67 | 0.73 | 0.17 | 0.995 | I 79% |
| 19 | 1.48 to 1.70 | 0.72 | 0.20 | 0.995 | I 79% |
| 20 | 1.55 to 1.73 | 0.75 | 0.18 | 0.994 | I 81% |
| 21 | 1.59 to 1.78 | 0.65 | 0.24 | 0.994 | I 76% |
| 22 | 1.61 to 1.79 | 0.68 | 0.29 | 0.994 | I 79% |
| 23 | 1.66 to 1.83 | 0.76 | 0.26 | 0.994 | I 81% |
| 24 | 1.71 to 1.86 | 0.79 | 0.21 | 0.993 | I 81% |
| 25 | 1.72 to 1.89 | 0.87 | 0.21 | 0.993 | I 81% |
| 26 | 1.76 to 1.94 | 0.94 | 0.29 | 0.993 | I 82% |
| 27 | 1.80 to 2.00 | 0.78 | 0.35 | 0.992 | I 77% |
| 28 | 1.85 to 2.04 | 0.61 | 0.19 | 0.992 | I 75% |
| 29 | 1.97 to 2.09 | 0.51 | 0.09 | 0.991 | I 76% |
| 30 | 2.02 to 2.16 | 0.50 | 0.12 | 0.991 | I 75% |
| 31 | 2.11 to 2.23 | 0.37 | 0.12 | 0.990 | I 73% |
| 32 | 2.16 to 2.27 | 0.38 | 0.09 | 0.990 | I 73% |
| 33 | 2.21 to 2.37 | 0.36 | 0.11 | 0.989 | I 76% |
| 34 | 2.24 to 2.40 | 0.47 | 0.08 | 0.988 | I 78% |
| 35 | 2.27 to 2.49 | 0.43 | 0.09 | 0.988 | I 80% |
| 36 | 2.31 to 2.57 | 0.63 | 0.07 | 0.987 | I 82% |
| 37 | 2.84 to 2.92 | 0.27 | 0.03 | 0.983 | I 75% |
| 38 | 2.89 to 2.94 | 0.34 | 0.03 | 0.982 | I 74% |
| 39 | 3.50 to 3.66 | 0.72 | 0.06 | 0.973 | I 99% |
| 40 | 3.56 to 3.72 | 0.74 | 0.06 | 0.972 | I 98% |
| 41 | 3.72 to 3.80 | 0.66 | 0.05 | 0.970 | I 96% |
| 42 | 3.80 to 3.98 | 0.68 | 0.06 | 0.969 | I 94% |
| 43 | 4.03 to 4.19 | 0.40 | 0.04 | 0.964 | I 64% |
| 44 | 4.13 to 4.22 | 0.43 | 0.04 | 0.964 | I 63% |
| 45 | 4.33 to 4.58 | 0.67 | 0.04 | 0.958 | Zn 60% |
| 46 | 4.49 to 4.64 | 0.69 | 0.05 | 0.957 | Zn 60% |
| 47 | 4.60 to 4.71 | 0.66 | 0.04 | 0.955 | Zn 60% |
| 48 | 4.67 to 4.79 | 0.57 | 0.04 | 0.954 | Zn 63% |
| 49 | 4.72 to 4.87 | 0.55 | 0.05 | 0.952 | Zn 64% |
| 50 | 4.82 to 4.95 | 0.52 | 0.08 | 0.951 | Zn 65% |
| 51 | 4.90 to 5.04 | 0.32 | 0.07 | 0.949 | Zn 67% |
| 52 | 4.94 to 5.08 | 0.20 | 0.07 | 0.948 | Zn 68% |
| 53 | 4.98 to 5.17 | 0.58 | 0.05 | 0.946 | Zn 66% |
| 54 | 5.10 to 5.25 | 0.67 | 0.04 | 0.945 | Zn 65% |
| 55 | 5.17 to 5.37 | 0.65 | 0.08 | 0.944 | Zn 67% |
| 56 | 5.26 to 5.47 | 0.58 | 0.04 | 0.941 | Zn 69% |
| 57 | 5.42 to 5.53 | 0.67 | 0.14 | 0.939 | Zn 69% |
| 58 | 5.45 to 5.56 | 0.70 | 0.10 | 0.938 | Zn 69% |
| 59 | 5.51 to 5.61 | 0.55 | 0.04 | 0.937 | Zn 72% |
| 60 | 5.53 to 5.66 | 0.56 | 0.05 | 0.936 | Zn 73% |
| 61 | 5.64 to 5.76 | 0.56 | 0.02 | 0.934 | Zn 74% |
| 62 | 5.68 to 5.84 | 0.56 | 0.02 | 0.933 | Zn 74% |
| 63 | 5.76 to 5.90 | 0.62 | 0.05 | 0.931 | Zn 74% |
| 64 | 5.83 to 6.01 | 0.65 | 0.08 | 0.929 | Zn 72% |
| 65 | 5.88 to 6.27 | 0.68 | 0.05 | 0.926 | Zn 75% |
| 66 | 5.90 to 6.64 | 0.65 | 0.05 | 0.922 | Zn 77% |
| 67 | 14.42 to 14.68 | −0.50 | 0.01 | 0.648 | H 99% |
| 68 | 14.49 to 14.79 | −0.51 | 0.01 | 0.644 | H 99% |
| 69 | 26.83 to 27.02 | 0.85 | 0.01 | 0.257 | H 98% |
| 70 | 26.84 to 27.22 | 0.84 | 0.01 | 0.255 | H 98% |
| 71 | 51.62 to 51.94 | 0.35 | 0.00 | 0.017 | H 99% |
| 72 | 51.89 to 52.26 | 0.33 | 0.00 | 0.017 | H 99% |

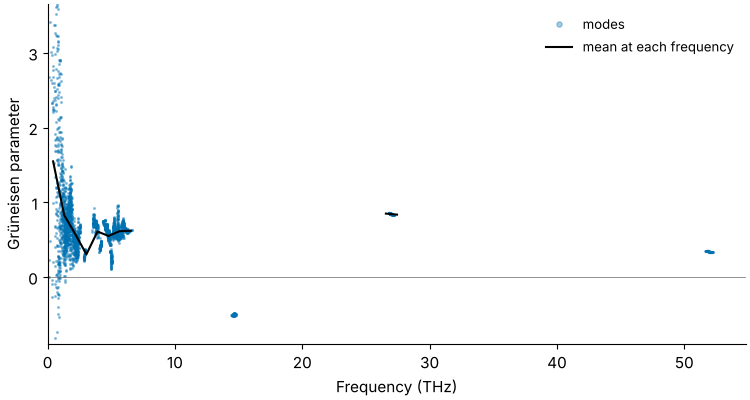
The volume Grüneisen parameters of 2,500 modes of S3 picked at random from the mesh, of which 24 lie outside the plot. A positive one softens as the crystal swells. Modes with a negative one hold 3.4% of the heat capacity at 300 K.

#### Expansion to first order

Warming at a fixed cell builds up a thermal pressure, positive in compression, whose slope with temperature is Σ c·γᵢ/V over the modes, where c is a mode's heat capacity. Letting the cell yield turns that into α = S·Σ c·γ/V. At 300 K, Cv = 2.7549 k per atom and V = 33.133 Å³ per atom, so Cv/V = 1.1480 MPa/K.

| Direction | γ, weighted by heat capacity | Thermal pressure's slope (MPa/K) | α (10⁻⁶/K) |
| --- | --- | --- | --- |
| xx | 0.686 | 0.787 | 30.67 |
| yy | 0.610 | 0.700 | 11.57 |
| zz | 0.768 | 0.882 | 14.00 |
| yz | 0.000 | 0.000 | 0.00 |
| xz | −0.036 | −0.041 | 1.77 |
| xy | 0.000 | 0.000 | 0.00 |

The first three add up to a volume coefficient of 56.2×10⁻⁶/K, and the shears are engineering strains. The tensor's principal values are 11.6, 14.0, 30.7×10⁻⁶/K. Zero-point motion alone swells the static cell by 0.54% in volume. The heat capacity at constant pressure adds T·V·α·C·α, which is 0.0320 k per atom at 300 K.

| T (K) | γ = αBV/Cv | α along a (10⁻⁶/K) | along b | along c | α volume | Volume over the static one (%) | Cp (J/(K mol of atoms)) |
| --- | --- | --- | --- | --- | --- | --- | --- |
| 30 | 0.922 | 19.51 | 7.95 | 1.99 | 28.54 | 0.579 | 8.111 |
| 40 | 0.841 | 21.86 | 9.57 | 3.60 | 34.08 | 0.610 | 10.618 |
| 50 | 0.791 | 23.61 | 10.33 | 5.28 | 38.30 | 0.646 | 12.695 |
| 75 | 0.726 | 26.49 | 11.07 | 8.70 | 45.49 | 0.752 | 16.446 |
| 100 | 0.697 | 28.08 | 11.32 | 10.82 | 49.56 | 0.871 | 18.689 |
| 125 | 0.680 | 29.01 | 11.36 | 12.13 | 51.90 | 0.998 | 20.065 |
| 150 | 0.669 | 29.59 | 11.29 | 12.96 | 53.31 | 1.130 | 20.966 |
| 200 | 0.655 | 30.22 | 11.20 | 13.87 | 54.84 | 1.401 | 22.065 |
| 250 | 0.647 | 30.52 | 11.31 | 14.27 | 55.67 | 1.677 | 22.721 |
| 300 | 0.642 | 30.67 | 11.57 | 14.44 | 56.23 | 1.957 | 23.172 |
| 350 | 0.639 | 30.74 | 11.90 | 14.49 | 56.67 | 2.239 | 23.514 |
| 400 | 0.637 | 30.77 | 12.25 | 14.49 | 57.01 | 2.524 | 23.789 |
| 450 | 0.635 | 30.78 | 12.58 | 14.46 | 57.30 | 2.809 | 24.021 |
| 500 | 0.634 | 30.78 | 12.88 | 14.43 | 57.54 | 3.096 | 24.222 |
| 600 | 0.632 | 30.77 | 13.40 | 14.36 | 57.92 | 3.674 | 24.560 |
| 700 | 0.630 | 30.75 | 13.81 | 14.29 | 58.20 | 4.255 | 24.836 |
| 800 | 0.629 | 30.73 | 14.13 | 14.24 | 58.41 | 4.838 | 25.070 |
| 900 | 0.628 | 30.71 | 14.37 | 14.19 | 58.57 | 5.423 | 25.273 |

Under 30 K the mesh is too coarse for the few modes that count. By 1000 K the strain from warming has passed 1.7% in the mean or 3% in one direction, and a theory of first order gives no value.

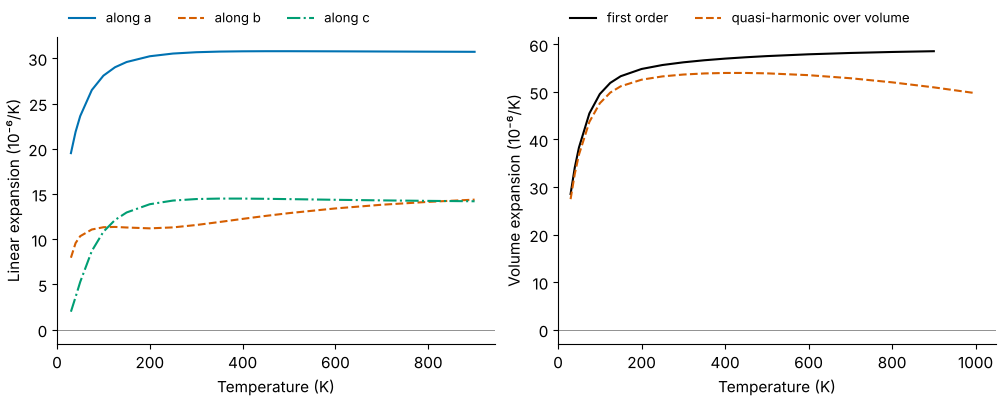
The coefficients of thermal expansion of S3, along the conventional cell's axes to first order (left) and of its volume (right). The first-order curves end before the strain from warming passes 1.7% in the mean or 3% in one direction. The quasi-harmonic curve ends where its least free energy leaves the volumes in the fit, or at 1,000 K.

#### The quasi-harmonic approximation over volume

At each of these volumes the cell's shape and the atoms were relaxed in the static potential, and the phonons were calculated again. Energies are in meV per atom, the static one being measured from the static minimum.

| Change (%) | Volume (Å³/atom) | Static energy | Static pressure (GPa) | Lowest mode (THz) | Mean (THz) | Phonons' free energy at 0 K | 300 K | 600 K | 900 K | In the fit |
| --- | --- | --- | --- | --- | --- | --- | --- | --- | --- | --- |
| −3.5 | 31.973 | 1.84 | 0.532 | 0.09i | 5.483 | 34.01 | −46.92 | −211.86 | −415.63 | yes |
| −2.0 | 32.470 | 0.58 | 0.286 | 0.10i | 5.442 | 33.76 | −47.75 | −213.40 | −417.90 | yes |
| −1.0 | 32.802 | 0.14 | 0.137 | 0.10i | 5.416 | 33.60 | −48.30 | −214.43 | −419.42 | yes |
| 0.0 | 33.133 | 0.00 | 0.000 | 0.11i | 5.392 | 33.45 | −48.84 | −215.44 | −420.90 | yes |
| 1.0 | 33.464 | 0.13 | −0.125 | 0.12i | 5.369 | 33.31 | −49.35 | −216.41 | −422.34 | yes |
| 2.0 | 33.796 | 0.51 | −0.238 | 0.13i | 5.348 | 33.18 | −49.82 | −217.28 | −423.61 | yes |
| 3.5 | 34.293 | 1.48 | −0.385 | 0.15i | 5.320 | 33.00 | −50.46 | −218.46 | −425.33 | yes |
| 5.0 | 34.790 | 2.87 | −0.508 | 0.16i | 5.295 | 32.85 | −51.10 | −219.67 | −427.12 | yes |
| 7.0 | 35.452 | 5.25 | −0.636 | 0.18i | 5.267 | 32.68 | −51.85 | −221.08 | −429.20 | yes |
| 9.5 | 36.281 | 8.79 | −0.697 | 0.18i | 5.250 | 32.57 | −52.40 | −222.10 | −430.69 | no |

Modes that are imaginary or under 0.1 THz are left out of the sums, and take their entropy with them. So the fit uses the longest run of volumes round the static one in which a real lowest mode keeps a third of its frequency, the share that is left out changes by under 0.05%, the cell relaxed, and the results lie on smooth curves.

The static energy is fitted by a third-order Birch–Murnaghan curve, which gives the calculated pressures within 0.01 GPa, and the phonons' free energy by a parabola, which misses it at 300 K by at most 0.022 meV per atom. Their sum F is least at the equilibrium volume. There B = V·∂²F/∂V², α = (∂s/∂V)/B with s the entropy, and Cp = Cv + T·V·B·α².

| T (K) | Volume (Å³/atom) | B (GPa) | α volume (10⁻⁶/K) | The same to first order | Cp (J/(K mol of atoms)) |
| --- | --- | --- | --- | --- | --- |
| 0 | 33.3049 | 12.9 | 0.0 | 0.0 | 0.000 |
| 50 | 33.3397 | 12.8 | 36.8 | 38.3 | 12.721 |
| 75 | 33.3736 | 12.7 | 43.7 | 45.5 | 16.468 |
| 100 | 33.4119 | 12.6 | 47.6 | 49.6 | 18.703 |
| 125 | 33.4528 | 12.5 | 49.9 | 51.9 | 20.070 |
| 150 | 33.4954 | 12.5 | 51.2 | 53.3 | 20.963 |
| 200 | 33.5824 | 12.3 | 52.6 | 54.8 | 22.046 |
| 250 | 33.6720 | 12.2 | 53.3 | 55.7 | 22.689 |
| 300 | 33.7615 | 12.0 | 53.7 | 56.2 | 23.128 |
| 350 | 33.8529 | 11.9 | 53.9 | 56.7 | 23.456 |
| 400 | 33.9442 | 11.8 | 54.0 | 57.0 | 23.717 |
| 450 | 34.0355 | 11.7 | 54.0 | 57.3 | 23.933 |
| 500 | 34.1277 | 11.6 | 53.9 | 57.5 | 24.116 |
| 600 | 34.3121 | 11.4 | 53.5 | 57.9 | 24.413 |
| 700 | 34.4947 | 11.2 | 52.9 | 58.2 | 24.641 |
| 800 | 34.6765 | 11.1 | 52.0 | 58.4 | 24.819 |
| 900 | 34.8557 | 10.9 | 51.0 | 58.6 | 24.959 |
| 1000 | 35.0314 | 10.9 | 49.7 | none | 25.069 |

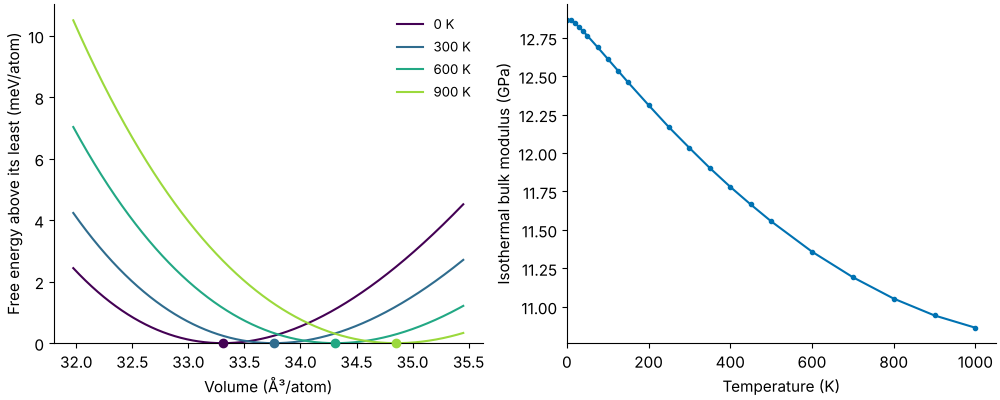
The fitted quasi-harmonic free energy of S3 against volume, each curve measured from its own lowest value, with a dot on each minimum that lies inside the range (left). The bulk modulus is the curvature at the minimum (right).

#### Error bars

The first-order calculation was repeated with a supercell of 120 atoms, a mesh of 12×8×2 and strains of ±1.0%. Its lowest mode is 0.08 THz. At 300 K the two runs give the following.

| Run | α along a (10⁻⁶/K) | along b | along c | α volume | γ = αBV/Cv | Static B (GPa) | Cp (J/(K mol of atoms)) | Entropy (J/(K mol of atoms)) |
| --- | --- | --- | --- | --- | --- | --- | --- | --- |
| Main | 30.67 | 11.57 | 14.44 | 56.23 | 0.64 | 13.12 | 23.17 | 44.57 |
| Repeated | 31.53 | 11.97 | 13.71 | 56.08 | 0.64 | 13.12 | 23.17 | 44.60 |

The fit over volume was repeated without an outer volume.

| Fit | B (GPa) | α volume (10⁻⁶/K) |
| --- | --- | --- |
| All volumes | 12.03 | 53.66 |
| Without the smallest | 12.14 | 53.45 |
| Without the largest | 12.15 | 53.00 |

| Value | Source | Arithmetic | Change |
| --- | --- | --- | --- |
| Volume expansion, first order (10⁻⁶/K) | supercell, mesh and strain | 56.08 − 56.23 | −0.15 |
| Volume expansion, first order (10⁻⁶/K) | the two theories | 53.66 − 56.23 | −2.57 |
| Volume expansion, quasi-harmonic over volume (10⁻⁶/K) | the two theories | 56.23 − 53.66 | 2.57 |
| Volume expansion, quasi-harmonic over volume (10⁻⁶/K) | the fit's range | 53.00 − 53.66 | −0.66 |
| Grüneisen parameter, αBV/Cv | supercell, mesh and strain | 0.64 − 0.64 | 0.00 |
| Grüneisen parameter, αBV/Cv | the two theories | −2.57 × 0.0114, which is BV/Cv in 10⁶ K | −0.03 |
| Cp (J/(K mol of atoms)) | supercell, mesh and strain | 23.17 − 23.17 | 0.00 |
| Cp (J/(K mol of atoms)) | the expansion's bar | 2 × 2.57/56.23 × 0.27, which is Cp − Cv | 0.02 |
| Vibrational entropy (J/(K mol of atoms)) | supercell, mesh and strain | 44.60 − 44.57 | 0.03 |
| Static bulk modulus (GPa) | supercell, mesh and strain | 13.12 − 13.12 | 0.00 |
| Bulk modulus, quasi-harmonic over volume (GPa) | the fit's range | 12.15 − 12.03 | 0.12 |

A value's bar is the root of the sum of the squares of its changes, and at least one in the last place that is printed.

### The polymorph's values

| At 300 K | Value | Error bar | The bar covers |
| --- | --- | --- | --- |
| Volume expansion, first order (10⁻⁶/K) | 56.2 | ±2.6 | supercell, mesh and strain; the two theories |
| Volume expansion, quasi-harmonic over volume (10⁻⁶/K) | 53.7 | ±2.7 | the two theories; the fit's range |
| Grüneisen parameter, αBV/Cv | 0.64 | ±0.03 | supercell, mesh and strain; the two theories |
| Cp (J/(K mol of atoms)) | 23.17 | ±0.02 | supercell, mesh and strain; the expansion's bar |
| Vibrational entropy (J/(K mol of atoms)) | 44.57 | ±0.03 | supercell, mesh and strain |
| Static bulk modulus (GPa) | 13.1 | ±0.1 | supercell, mesh and strain |
| Bulk modulus, quasi-harmonic over volume (GPa) | 12.0 | ±0.1 | the fit's range |
| Cp (J/(g K)) | 0.242 | ±0.001 | supercell, mesh and strain; the expansion's bar |
| Debye temperature of the hot limit, from the mean square frequency (K) | 657 | not calculated | nothing |

The linear expansion of S3 at 300 K, to first order and in 10⁻⁶/K, is:

| Run | Along a | Along b | Along c | Least principal value | Middle | Greatest |
| --- | --- | --- | --- | --- | --- | --- |
| Main | 30.7 | 11.6 | 14.4 | 11.6 | 14.0 | 30.7 |
| Repeated with other settings | 31.5 | 12.0 | 13.7 | 12.0 | 12.6 | 31.5 |

As a test, six supercells were drawn from the harmonic phonons' own distribution of displacements, with zero-point motion. This is the rms force that the harmonic constants miss in them, as a share of the whole, at the first of 100, 300 and 600 K where it passes 40%. A large share need not shift an element's mean frequency much.

| T (K) | All atoms of S3 | H | Zn | I |
| --- | --- | --- | --- | --- |
| 600 | 41% | 47% | 45% | 36% |

No bar covers anharmonicity beyond the quasi-harmonic level or the functional's error. With the force constants interpolated between the supercell's own wave vectors, S3 has imaginary modes down to 0.12i THz, which are left out of any sum that meets them. At q = (−1/4, 0, 0) in the conventional cell's reciprocal axes, interpolation gives 0.12i THz, and a supercell that holds that wave vector gives 0.14 THz. So that mode is an artefact of the interpolation. In S3 41% of the rms force at 600 K isn't harmonic, so its values at that temperature and above are rough. No separate long-range electric term is added to the phonons, so the splitting of longitudinal from transverse optical modes is missing at Γ and rough near it. Values above room temperature assume that the phase survives.

Further known sources of error: the form of the fit or interpolation.

## Thermal conductivity of the lattice of polymorph S3

The phonons here are calculated in the learned interatomic potential that was used for the structure search.

Phonons carry heat in two ways. Each mode travels as a particle until it is scattered, which gives κ = Σ c·v·v·τ/V from its heat capacity c, group velocity v and lifetime τ. Where branches lie closer together than their widths, heat also passes between them like a wave. That second part, the coherence, comes from the terms of the Green–Kubo formula that join two different branches at one wave vector, each weighted by a Lorentzian of their difference in frequency with the sum of their widths. It is negligible in simple crystals, but its share grows with temperature, and it can dominate in large or soft cells. Both need the modes' widths, and so the cubic part of the energy.

### Polymorph S3

The structure (24 atoms in the primitive cell) is at rest in the potential, and its harmonic constants come from a supercell of 240 atoms.

#### How anharmonic it is

Six supercells were drawn at each temperature from the harmonic phonons' own distribution of displacements, with zero-point motion and without modes under 0.3 THz. The measure is the rms of the force that the harmonic constants miss, over the rms of the whole force. Perturbation theory is taken here to be rough where that passes 0.4.

| T (K) | All atoms | H | Zn | I |
| --- | --- | --- | --- | --- |
| 100 | 0.303 | 0.334 | 0.347 | 0.170 |
| 300 | 0.346 | 0.399 | 0.379 | 0.264 |
| 600 | 0.414 | 0.465 | 0.453 | 0.357 |

#### Third-order force constants

Each atom of the primitive cell was moved by ±0.03 Å along each axis, together with each atom within 6.75 Å of it, in a supercell of 144 atoms. That took 32,400 supercells. From the force F on a third atom, Φ = −[F(+,+) − F(+,−) − F(−,+) + F(−,−)]/(4h²), where h is the step. The constants were kept for the 16,980 ordered sets of three atoms, the first in the primitive cell, that all lie within that range of one another. They should not depend on the order of the three, and averaging over the orders changed them by 0.48%. They should also sum to zero over any one atom, since moving the whole crystal costs nothing. The cut-off breaks that rule slightly, and restoring it changed them by 0.50%.

#### Widths

A mode decays into two others, or merges with one, at a rate given by the golden rule, and its width is that rate over 2π. The sum runs over a mesh of 264 wave vectors, of which 78 are distinct, with tetrahedra for the conservation of energy. Natural isotopes add a width that doesn't depend on temperature. Widths here are full widths in THz, and a lifetime is τ = 1/(2π × width). These are the optical modes at Γ. The rule fails for a mode that is wider than its frequency, and overstates the isotopes' width in a flat branch. No separate long-range electric term is added to the phonons, so the splitting of longitudinal from transverse optical modes is missing at Γ and rough near it.

| Mode | THz | Width at 100 K | 300 K | 600 K | From isotopes | Lifetime at 300 K (ps) |
| --- | --- | --- | --- | --- | --- | --- |
| 4 | 0.48 | 0.0032 | 0.0100 | 0.0201 | 0.0000 | 15.9 |
| 5 | 0.51 | 0.0026 | 0.0081 | 0.0163 | 0.0000 | 19.6 |
| 6 | 0.87 | 0.0042 | 0.0132 | 0.0266 | 0.0000 | 12.0 |
| 7 | 0.87 | 0.0033 | 0.0106 | 0.0214 | 0.0000 | 14.9 |
| 8 | 1.02 | 0.0047 | 0.0152 | 0.0308 | 0.0000 | 10.4 |
| 9 | 1.08 | 0.0035 | 0.0115 | 0.0233 | 0.0000 | 13.8 |
| 10 | 1.15 | 0.0029 | 0.0091 | 0.0184 | 0.0000 | 17.4 |
| 11 | 1.19 | 0.0045 | 0.0148 | 0.0300 | 0.0000 | 10.7 |
| 12 | 1.38 | 0.0058 | 0.0189 | 0.0382 | 0.0001 | 8.37 |
| 13 | 1.40 | 0.0070 | 0.0228 | 0.0460 | 0.0001 | 6.95 |
| 14 | 1.49 | 0.0057 | 0.0183 | 0.0369 | 0.0001 | 8.65 |
| 15 | 1.55 | 0.0068 | 0.0227 | 0.0459 | 0.0000 | 7.01 |
| 16 | 1.58 | 0.0050 | 0.0159 | 0.0319 | 0.0001 | 9.97 |
| 17 | 1.63 | 0.0043 | 0.0141 | 0.0284 | 0.0003 | 11.1 |
| 18 | 1.63 | 0.0046 | 0.0148 | 0.0299 | 0.0003 | 10.5 |
| 19 | 1.67 | 0.0063 | 0.0196 | 0.0395 | 0.0001 | 8.06 |
| 20 | 1.72 | 0.0065 | 0.0201 | 0.0404 | 0.0001 | 7.87 |
| 21 | 1.78 | 0.0044 | 0.0143 | 0.0290 | 0.0003 | 10.9 |
| 22 | 1.79 | 0.0068 | 0.0217 | 0.0436 | 0.0002 | 7.30 |
| 23 | 1.84 | 0.0073 | 0.0232 | 0.0468 | 0.0001 | 6.81 |
| 24 | 1.85 | 0.0081 | 0.0247 | 0.0496 | 0.0000 | 6.42 |
| 25 | 1.87 | 0.0087 | 0.0264 | 0.0529 | 0.0001 | 6.01 |
| 26 | 1.87 | 0.0098 | 0.0304 | 0.0609 | 0.0000 | 5.24 |
| 27 | 2.00 | 0.0082 | 0.0251 | 0.0504 | 0.0001 | 6.30 |
| 28 | 2.03 | 0.0066 | 0.0207 | 0.0417 | 0.0002 | 7.59 |
| 29 | 2.06 | 0.0116 | 0.0355 | 0.0712 | 0.0002 | 4.46 |
| 30 | 2.10 | 0.0081 | 0.0248 | 0.0498 | 0.0002 | 6.35 |
| 31 | 2.17 | 0.0131 | 0.0398 | 0.0796 | 0.0002 | 3.98 |
| 32 | 2.19 | 0.0183 | 0.0547 | 0.1093 | 0.0005 | 2.89 |
| 33 | 2.20 | 0.0079 | 0.0244 | 0.0490 | 0.0003 | 6.44 |
| 34 | 2.23 | 0.0084 | 0.0254 | 0.0508 | 0.0005 | 6.14 |
| 35 | 2.27 | 0.0108 | 0.0326 | 0.0653 | 0.0002 | 4.85 |
| 36 | 2.31 | 0.0108 | 0.0334 | 0.0670 | 0.0006 | 4.67 |
| 37 | 2.92 | 0.0106 | 0.0325 | 0.0651 | 0.0018 | 4.64 |
| 38 | 2.93 | 0.0131 | 0.0396 | 0.0794 | 0.0059 | 3.49 |
| 39 | 3.62 | 0.0207 | 0.0624 | 0.1249 | 0.0000 | 2.55 |
| 40 | 3.65 | 0.0221 | 0.0653 | 0.1305 | 0.0000 | 2.44 |
| 41 | 3.71 | 0.0226 | 0.0685 | 0.1372 | 0.0000 | 2.32 |
| 42 | 3.93 | 0.0194 | 0.0597 | 0.1197 | 0.0001 | 2.66 |
| 43 | 4.03 | 0.0268 | 0.0861 | 0.1734 | 0.0001 | 1.85 |
| 44 | 4.14 | 0.0253 | 0.0812 | 0.1635 | 0.0245 | 1.51 |
| 45 | 4.33 | 0.0575 | 0.1915 | 0.3871 | 0.0004 | 0.829 |
| 46 | 4.50 | 0.0541 | 0.1757 | 0.3544 | 0.0213 | 0.808 |
| 47 | 4.70 | 0.0303 | 0.0953 | 0.1917 | 0.0236 | 1.34 |
| 48 | 4.71 | 0.0194 | 0.0599 | 0.1202 | 0.0102 | 2.27 |
| 49 | 4.78 | 0.0175 | 0.0538 | 0.1080 | 0.0044 | 2.73 |
| 50 | 4.85 | 0.0278 | 0.0864 | 0.1734 | 0.0517 | 1.15 |
| 51 | 4.91 | 0.0142 | 0.0430 | 0.0860 | 0.0273 | 2.27 |
| 52 | 4.94 | 0.0106 | 0.0320 | 0.0640 | 0.0095 | 3.84 |
| 53 | 5.11 | 0.0173 | 0.0502 | 0.1001 | 0.0233 | 2.17 |
| 54 | 5.16 | 0.0123 | 0.0353 | 0.0704 | 0.0194 | 2.91 |
| 55 | 5.30 | 0.0118 | 0.0338 | 0.0673 | 0.0030 | 4.32 |
| 56 | 5.47 | 0.0204 | 0.0577 | 0.1147 | 0.0222 | 1.99 |
| 57 | 5.52 | 0.0157 | 0.0441 | 0.0877 | 0.0225 | 2.39 |
| 58 | 5.56 | 0.0268 | 0.0749 | 0.1488 | 0.0246 | 1.60 |
| 59 | 5.59 | 0.0267 | 0.0747 | 0.1483 | 0.0262 | 1.58 |
| 60 | 5.65 | 0.0219 | 0.0614 | 0.1218 | 0.0084 | 2.28 |
| 61 | 5.70 | 0.0351 | 0.0977 | 0.1939 | 0.0186 | 1.37 |
| 62 | 5.73 | 0.0297 | 0.0826 | 0.1640 | 0.0126 | 1.67 |
| 63 | 5.78 | 0.0361 | 0.1000 | 0.1984 | 0.0564 | 1.02 |
| 64 | 5.87 | 0.0506 | 0.1392 | 0.2760 | 0.0170 | 1.02 |
| 65 | 6.11 | 0.0771 | 0.2095 | 0.4147 | 0.0140 | 0.712 |
| 66 | 6.27 | 0.0378 | 0.1019 | 0.2016 | 0.0102 | 1.42 |
| 67 | 14.52 | 0.0004 | 0.0013 | 0.0026 | 0.1234 | 1.28 |
| 68 | 14.60 | 0.0005 | 0.0013 | 0.0027 | 0.1429 | 1.10 |
| 69 | 26.97 | 0.0023 | 0.0072 | 0.0144 | 0.6914 | 0.228 |
| 70 | 27.07 | 0.0027 | 0.0079 | 0.0158 | 0.2504 | 0.616 |
| 71 | 51.82 | 0.0844 | 0.2680 | 0.5434 | 1.5763 | 0.0863 |
| 72 | 52.14 | 0.1594 | 0.4512 | 0.8898 | 0.8599 | 0.121 |

Over the whole mesh at 300 K, with the branches numbered by frequency and the means weighted by heat capacity:

| Branch | Mean THz | Heat capacity (kJ/(m³ K)) | Mean speed (km/s) | Mean width (THz) | Particle conductivity (mW/(m K)) |
| --- | --- | --- | --- | --- | --- |
| 1 | 0.54 | 16.9 | 0.886 | 0.0107 | 126.6 |
| 2 | 0.62 | 17.3 | 0.770 | 0.0114 | 91.8 |
| 3 | 0.71 | 17.3 | 0.640 | 0.0131 | 68.2 |
| 4 | 0.78 | 17.3 | 0.741 | 0.0134 | 72.6 |
| 5 | 0.86 | 17.3 | 0.844 | 0.0148 | 74.9 |
| 6 | 0.93 | 17.3 | 0.730 | 0.0156 | 45.3 |
| 7 | 1.00 | 17.3 | 0.719 | 0.0165 | 47.8 |
| 8 | 1.08 | 17.3 | 0.596 | 0.0170 | 25.6 |
| 9 | 1.14 | 17.3 | 0.575 | 0.0166 | 26.4 |
| 10 | 1.21 | 17.3 | 0.538 | 0.0167 | 25.8 |
| 11 | 1.27 | 17.3 | 0.435 | 0.0175 | 12.4 |
| 12 | 1.32 | 17.3 | 0.379 | 0.0180 | 9.7 |
| 13 | 1.36 | 17.3 | 0.310 | 0.0188 | 5.8 |
| 14 | 1.40 | 17.3 | 0.357 | 0.0178 | 7.9 |
| 15 | 1.44 | 17.3 | 0.322 | 0.0169 | 7.4 |
| 16 | 1.48 | 17.3 | 0.379 | 0.0177 | 8.9 |
| 17 | 1.51 | 17.3 | 0.338 | 0.0171 | 7.3 |
| 18 | 1.55 | 17.3 | 0.351 | 0.0172 | 8.5 |
| 19 | 1.59 | 17.3 | 0.344 | 0.0171 | 7.9 |
| 20 | 1.63 | 17.3 | 0.360 | 0.0171 | 8.9 |
| 21 | 1.67 | 17.3 | 0.293 | 0.0170 | 5.8 |
| 22 | 1.71 | 17.3 | 0.317 | 0.0180 | 7.1 |
| 23 | 1.74 | 17.3 | 0.259 | 0.0198 | 4.5 |
| 24 | 1.77 | 17.2 | 0.279 | 0.0215 | 3.8 |
| 25 | 1.80 | 17.2 | 0.224 | 0.0225 | 2.5 |
| 26 | 1.85 | 17.2 | 0.322 | 0.0247 | 4.7 |
| 27 | 1.90 | 17.2 | 0.363 | 0.0235 | 6.4 |
| 28 | 1.95 | 17.2 | 0.443 | 0.0242 | 9.5 |
| 29 | 2.03 | 17.2 | 0.418 | 0.0252 | 8.6 |
| 30 | 2.09 | 17.2 | 0.384 | 0.0273 | 6.5 |
| 31 | 2.17 | 17.2 | 0.278 | 0.0273 | 3.4 |
| 32 | 2.22 | 17.2 | 0.229 | 0.0316 | 2.0 |
| 33 | 2.30 | 17.2 | 0.193 | 0.0362 | 1.2 |
| 34 | 2.34 | 17.2 | 0.176 | 0.0406 | 0.8 |
| 35 | 2.39 | 17.2 | 0.209 | 0.0494 | 1.0 |
| 36 | 2.44 | 17.1 | 0.261 | 0.0525 | 1.4 |
| 37 | 2.87 | 17.1 | 0.096 | 0.0401 | 0.2 |
| 38 | 2.92 | 17.0 | 0.068 | 0.0429 | 0.1 |
| 39 | 3.59 | 16.9 | 0.167 | 0.0693 | 0.4 |
| 40 | 3.66 | 16.9 | 0.193 | 0.0728 | 0.6 |
| 41 | 3.76 | 16.8 | 0.135 | 0.0768 | 0.2 |
| 42 | 3.87 | 16.8 | 0.190 | 0.0769 | 0.6 |
| 43 | 4.12 | 16.7 | 0.165 | 0.0776 | 0.4 |
| 44 | 4.17 | 16.7 | 0.100 | 0.0821 | 0.2 |
| 45 | 4.48 | 16.6 | 0.275 | 0.1609 | 0.7 |
| 46 | 4.55 | 16.6 | 0.214 | 0.1549 | 0.4 |
| 47 | 4.66 | 16.6 | 0.180 | 0.1095 | 0.3 |
| 48 | 4.73 | 16.6 | 0.202 | 0.0853 | 0.5 |
| 49 | 4.81 | 16.5 | 0.262 | 0.0903 | 1.5 |
| 50 | 4.88 | 16.5 | 0.203 | 0.1029 | 0.8 |
| 51 | 4.96 | 16.5 | 0.172 | 0.0669 | 0.5 |
| 52 | 5.01 | 16.5 | 0.147 | 0.0630 | 0.4 |
| 53 | 5.12 | 16.4 | 0.209 | 0.0648 | 1.0 |
| 54 | 5.17 | 16.4 | 0.153 | 0.0712 | 0.4 |
| 55 | 5.23 | 16.4 | 0.302 | 0.0616 | 1.9 |
| 56 | 5.38 | 16.3 | 0.282 | 0.0604 | 1.5 |
| 57 | 5.46 | 16.3 | 0.179 | 0.0809 | 0.4 |
| 58 | 5.50 | 16.3 | 0.124 | 0.0894 | 0.2 |
| 59 | 5.55 | 16.3 | 0.163 | 0.0974 | 0.3 |
| 60 | 5.60 | 16.2 | 0.177 | 0.0957 | 0.4 |
| 61 | 5.68 | 16.2 | 0.145 | 0.1298 | 0.2 |
| 62 | 5.73 | 16.2 | 0.194 | 0.1377 | 0.3 |
| 63 | 5.80 | 16.2 | 0.222 | 0.1538 | 0.4 |
| 64 | 5.89 | 16.1 | 0.206 | 0.1398 | 0.4 |
| 65 | 6.03 | 16.1 | 0.365 | 0.1695 | 0.8 |
| 66 | 6.20 | 16.0 | 0.721 | 0.1381 | 3.8 |
| 67 | 14.57 | 11.2 | 0.232 | 0.1289 | 0.4 |
| 68 | 14.67 | 11.2 | 0.313 | 0.1206 | 0.6 |
| 69 | 26.92 | 4.5 | 0.184 | 0.5292 | 0.1 |
| 70 | 26.99 | 4.4 | 0.357 | 0.4539 | 0.1 |
| 71 | 51.80 | 0.3 | 0.344 | 1.1756 | 0.0 |
| 72 | 52.08 | 0.3 | 0.484 | 1.0265 | 0.0 |

The heat capacity comes to 1.15 MJ/(m³ K), and the last column to 0.780 W/(m K). The mean mode moves at 0.33 km/s and has a width of 0.060 THz, against a mean spacing between branches of 52.26/72 = 0.73 THz. Weighted by the particle conductivity, the median speed is 1.07 km/s, the median lifetime 13 ps and the median mean free path 15 nm.

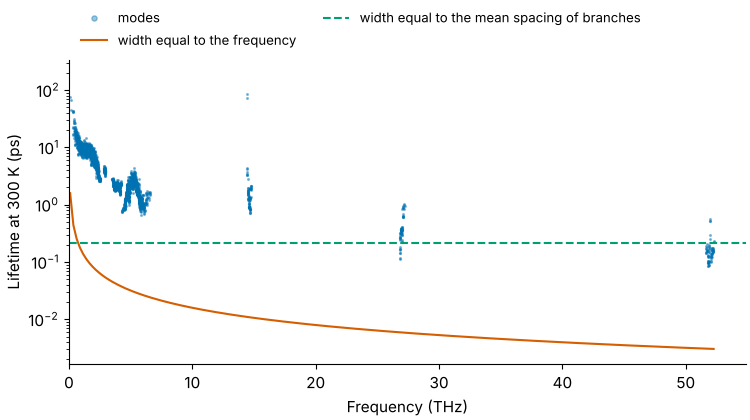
The lifetimes at 300 K of 2,500 modes of S3, picked at random from the mesh's distinct wave vectors. Modes below the dashed line overlap their neighbours, as do some above it where branches crowd. Below the solid line a mode would hardly oscillate, and none of those drawn lies there.

#### The conductivity

Conductivities are in W/(m K). x, y and z are the Cartesian axes in which the conventional cell's unit vectors are a = (1.000, 0.000, 0.001), b = (0.000, 1.000, 0.000), c = (−0.222, 0.000, 0.975).

| T (K) | xx | yy | zz | yz | xz | xy | Mean as particles | Mean between branches | Mean in total | Width ÷ frequency, capped at 100%, mean by heat capacity |
| --- | --- | --- | --- | --- | --- | --- | --- | --- | --- | --- |
| 50 | 2.373 | 6.117 | 6.874 | 0.000 | −1.511 | 0.000 | 5.086 | 0.035 | 5.121 | 0.2% |
| 100 | 1.130 | 2.929 | 3.348 | 0.000 | −0.729 | 0.000 | 2.390 | 0.079 | 2.469 | 0.5% |
| 150 | 0.762 | 1.976 | 2.289 | 0.000 | −0.497 | 0.000 | 1.570 | 0.106 | 1.676 | 0.7% |
| 200 | 0.585 | 1.522 | 1.783 | 0.000 | −0.386 | 0.000 | 1.172 | 0.125 | 1.297 | 1.0% |
| 300 | 0.412 | 1.082 | 1.292 | 0.000 | −0.279 | 0.000 | 0.780 | 0.149 | 0.929 | 1.5% |
| 400 | 0.327 | 0.867 | 1.052 | 0.000 | −0.226 | 0.000 | 0.585 | 0.163 | 0.749 | 2.0% |
| 500 | 0.278 | 0.740 | 0.908 | 0.000 | −0.193 | 0.000 | 0.469 | 0.173 | 0.642 | 2.4% |
| 600 | 0.245 | 0.656 | 0.812 | 0.000 | −0.172 | 0.000 | 0.391 | 0.180 | 0.571 | 2.9% |
| 750 | 0.214 | 0.572 | 0.714 | 0.000 | −0.149 | 0.000 | 0.313 | 0.187 | 0.500 | 3.6% |
| 900 | 0.193 | 0.516 | 0.647 | 0.000 | −0.133 | 0.000 | 0.261 | 0.191 | 0.452 | 4.3% |

At 300 K the principal values are 0.331, 1.08 and 1.37, and the terms between branches give 16% of the mean. From 300 to 600 K the mean goes as T to the power −0.70, where particles with a classical heat capacity would give −1. The value at 50 K hangs on few modes, and is the least sure.

With the heat capacity C, the mean conductivity gives the diffusivity κ/C, which sets how fast a change of temperature spreads, and the effusivity √(κC), which sets how much heat a surface takes up.

| T (K) | κ (W/(m K)) | C (MJ/(m³ K)) | Diffusivity (mm²/s) | Effusivity (W √s/(m² K)) |
| --- | --- | --- | --- | --- |
| 100 | 2.47 | 0.933 | 2.65 | 1520 |
| 300 | 0.929 | 1.15 | 0.809 | 1030 |
| 600 | 0.571 | 1.20 | 0.475 | 830 |

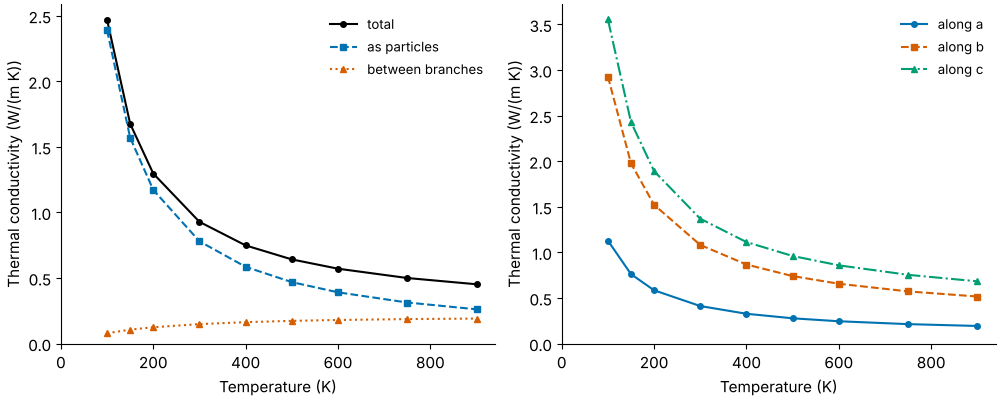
The lattice's thermal conductivity of S3, from the first run (on a mesh, with Lorentzian lines), as the mean over directions with its two parts (left), and in total along the conventional cell's axes (right).

#### Which phonons carry it

| Frequency (THz) | Particle conductivity at 300 K (mW/(m K)) |
| --- | --- |
| 0.00 to 2.61 | 759.0 |
| 2.61 to 5.23 | 9.5 |
| 5.23 to 7.84 | 10.3 |
| 7.84 to 10.45 | 0.0 |
| 10.45 to 13.07 | 0.0 |
| 13.07 to 15.68 | 1.0 |
| 15.68 to 18.29 | 0.0 |
| 18.29 to 20.91 | 0.0 |
| 20.91 to 23.52 | 0.0 |
| 23.52 to 26.13 | 0.0 |
| 26.13 to 28.75 | 0.2 |
| 28.75 to 31.36 | 0.0 |
| 31.36 to 33.97 | 0.0 |
| 33.97 to 36.59 | 0.0 |
| 36.59 to 39.20 | 0.0 |
| 39.20 to 41.81 | 0.0 |
| 41.81 to 44.43 | 0.0 |
| 44.43 to 47.04 | 0.0 |
| 47.04 to 49.65 | 0.0 |
| 49.65 to 52.27 | 0.0 |

| Mean free path up to (nm) | Share of the particle conductivity |
| --- | --- |
| 0.48 | 0.8% |
| 0.96 | 2.1% |
| 1.9 | 4.5% |
| 3.9 | 12.9% |
| 7.7 | 30.9% |
| 15 | 51.2% |
| 31 | 72.7% |
| 62 | 89.5% |

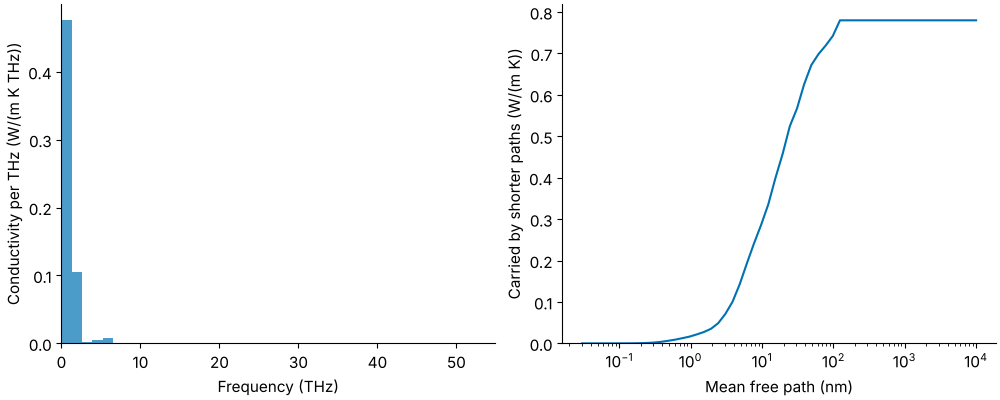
Which phonons of S3 carry the particle part of the conductivity at 300 K, by frequency (left) and accumulated over mean free path (right). Half of it comes from under 0.8 THz, and half from paths shorter than 15 nm.

Walls a distance L apart add a rate of about v/L to each mode. This is the mean conductivity with them, taking the terms between branches as unchanged, beside that of an isotopically pure crystal.

| T (K) | Large crystal | L = 10 nm | L = 30 nm | L = 100 nm | L = 1,000 nm | No isotopes |
| --- | --- | --- | --- | --- | --- | --- |
| 100 | 2.47 | 0.611 | 1.06 | 1.62 | 2.30 | 2.52 |
| 300 | 0.929 | 0.484 | 0.649 | 0.796 | 0.910 | 1.10 |
| 600 | 0.571 | 0.402 | 0.478 | 0.533 | 0.566 | unbounded in this theory |

#### Convergence

At 300 K, as means over directions in W/(m K):

| Run | Wave vectors | Range of the constants (Å) | As particles | Between branches | Total |
| --- | --- | --- | --- | --- | --- |
| Main | 264 | 6.75 | 0.780 | 0.149 | 0.929 |
| Coarser mesh | 108 | 6.75 | 0.604 | 0.171 | 0.776 |
| Coarser mesh and shorter range | 108 | 5.51 | 0.549 | 0.176 | 0.725 |

The runs' differences give an error bar on the mean at 300 K. Where the finer mesh gives more, what a mesh misses is taken to go as its spacing.

| Source | Arithmetic | Change (W/(m K)) |
| --- | --- | --- |
| Mesh, carried on to an endless one | (0.929 − 0.776)/(∛(264/108) − 1) | 0.441 |
| Range of the constants | 0.725 − 0.776 | −0.051 |

The root of the sum of their squares is 0.444 W/(m K).

A finite mesh misses the longest sound waves, and relaxation times treat collisions that keep the crystal momentum as if they resisted the flow. Both tend to make the value too low, and leaving out four-phonon scattering and defects makes it too high.

### The polymorph's values

At 300 K the mean is 0.9 ± 0.4 W/(m K). That bar is the mean's alone, and covers the mesh and the range of the third-order constants, but those constants weren't tested against DFT for S3. It doesn't cover the harmonic supercell's size, four-phonon scattering, the shift of frequencies with temperature or defects, which may matter more.

At 300 K S3 conducts 0.412, 1.08 and 1.37 W/(m K) along its conventional axes a, b and c. Half of its particle part comes from mean free paths under 15 nm, and grains of 30 nm would bring the mean down to 0.649 W/(m K).

In S3 a coarser mesh changes the value at 300 K by −16%, so it isn't converged to better than that. With the force constants interpolated between the supercell's own wave vectors, S3 has imaginary modes down to 0.12i THz, which are left out of any sum that meets them. At q = (−1/4, 0, 0) in the conventional cell's reciprocal axes, interpolation gives 0.12i THz, and a supercell that holds that wave vector gives 0.14 THz. So that mode is an artefact of the interpolation. In S3 41% of the rms force at 600 K isn't harmonic, so its values at that temperature and above are rough. No separate long-range electric term is added to the phonons, so the splitting of longitudinal from transverse optical modes is missing at Γ and rough near it. The values are for a perfect crystal, and assume that the phase survives at each temperature.



## Powder patterns and thermal motion of polymorph S3

DFT here is VASP in r²SCAN+rVV10.

The phonons here are calculated in the learned interatomic potential that was used for the structure search.

A powder pattern is how a laboratory would recognise the phase. The lines' places follow from the cell by Bragg's law, λ = 2d sin θ, and their strengths from the structure factor F = Σ f·exp(−2π² g·U·g)·exp(2πi g·r), summed over the atoms. Here g is the reciprocal vector of length 1/d, r an atom's place, U its tensor of mean square displacements, and f its scattering strength. For X-rays f starts at the atomic number and falls with sin θ/λ, and for neutrons it's a fixed length, which doesn't grow with the atomic number. Both come from standard tables for neutral, natural atoms. The wavelength is set to λ = 1.5406 Å (copper Kα₁) throughout.

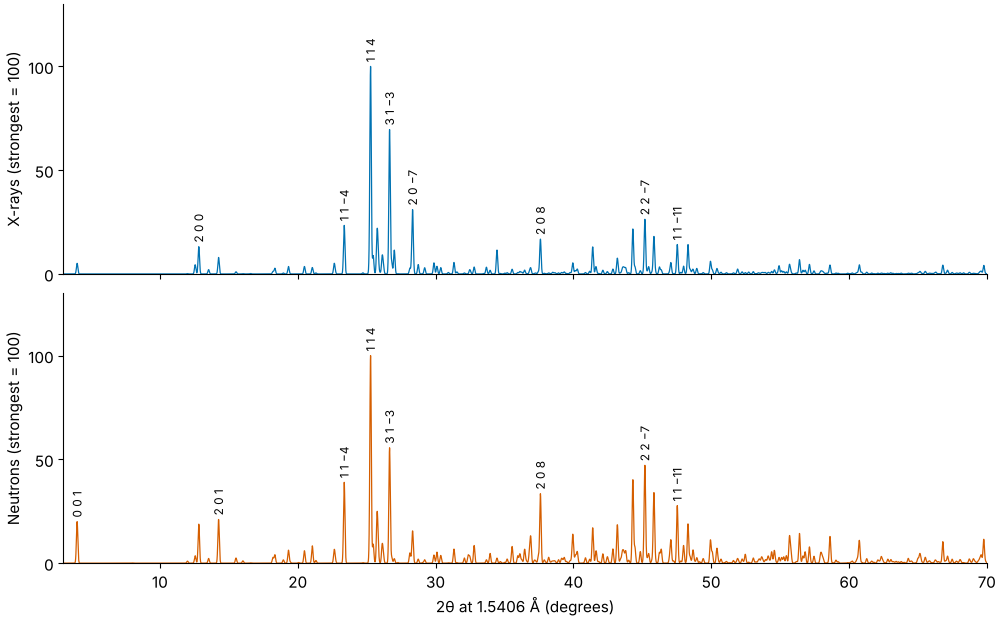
The calculated powder pattern of S3, for X-rays (top) and neutrons (bottom). Lines are given a full width of 0.12°, and some strong peaks are labelled, in the conventional cell of S3, by the reflection that adds the most at their top.

### Polymorph S3

DFT's static cell, in C2, has a = 14.021, b = 5.163 and c = 22.586 Å, with α = 90.0°, β = 102.6° and γ = 90.0°. The thermal strain comes from the learned potential's phonons in twelve strained cells. To first order it is the elastic compliance times Σ E·γ/V, where E is a mode's energy with its zero-point part, γ its Grüneisen tensor and V the volume. At 300 K that gives 0.90%, 0.74% and 0.37% along a, b and c. The cell then has a = 14.147, b = 5.201 and c = 22.670 Å, with α = 90.0°, β = 102.8° and γ = 90.0°, which is 2.0% larger in volume. The fractional coordinates are left as DFT's.

#### Thermal motion

An atom of mass m has U = Σ E·e·e*/(m·ω²), averaged over the mesh's wave vectors and summed over the branches, where E is a mode's energy with its zero-point part and e the atom's part of its eigenvector. These come from the learned potential's harmonic phonons, on a mesh of 16×12×4. A finite mesh misses a little of the longest waves' motion. At 300 K the distinct sites have the following, in Å², with B = 8π²U for the mean.

| Element and Wyckoff letter | x | y | z | Least U | Middle | Greatest | Mean U | B |
| --- | --- | --- | --- | --- | --- | --- | --- | --- |
| H c | 0.7213 | 0.6579 | 0.8833 | 0.0293 | 0.0554 | 0.0605 | 0.0484 | 3.82 |
| Zn c | 0.6927 | 0.4516 | 0.9326 | 0.0232 | 0.0265 | 0.0340 | 0.0279 | 2.20 |
| Zn c | 0.6902 | 0.3858 | 0.6997 | 0.0220 | 0.0277 | 0.0307 | 0.0268 | 2.12 |
| Zn c | 0.6593 | 0.8643 | 0.8334 | 0.0239 | 0.0260 | 0.0331 | 0.0277 | 2.18 |
| Zn c | 0.7301 | 0.8881 | 0.5666 | 0.0226 | 0.0276 | 0.0299 | 0.0267 | 2.11 |
| I c | 0.7918 | 0.1421 | 0.7950 | 0.0207 | 0.0258 | 0.0373 | 0.0279 | 2.21 |
| I c | 0.5924 | 0.1393 | 0.6043 | 0.0221 | 0.0235 | 0.0351 | 0.0269 | 2.12 |
| I c | 0.8277 | 0.6395 | 0.6618 | 0.0221 | 0.0238 | 0.0353 | 0.0270 | 2.14 |
| I c | 0.5534 | 0.6419 | 0.7373 | 0.0234 | 0.0244 | 0.0362 | 0.0280 | 2.21 |
| I c | 0.1489 | 0.1699 | 0.0280 | 0.0215 | 0.0273 | 0.0398 | 0.0295 | 2.33 |
| I c | 0.5435 | 0.1570 | 0.8822 | 0.0259 | 0.0265 | 0.0348 | 0.0290 | 2.29 |
| I c | 0.6323 | 0.6395 | 0.4713 | 0.0218 | 0.0241 | 0.0351 | 0.0270 | 2.13 |

| T (K) | Mean U of H | Mean U of Zn | Mean U of I |
| --- | --- | --- | --- |
| 0 | 0.0231 | 0.0029 | 0.0024 |
| 100 | 0.0294 | 0.0096 | 0.0096 |
| 200 | 0.0383 | 0.0183 | 0.0187 |
| 300 | 0.0484 | 0.0273 | 0.0279 |
| 400 | 0.0594 | 0.0362 | 0.0372 |
| 600 | 0.0827 | 0.0542 | 0.0557 |
| 900 | 0.1192 | 0.0813 | 0.0835 |

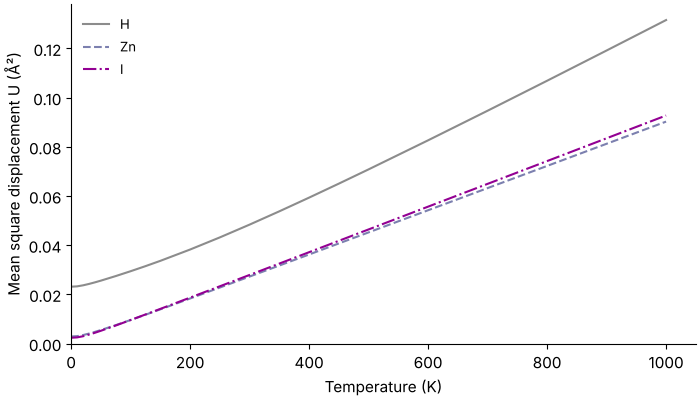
The harmonic mean square displacement along one direction in S3, averaged over directions and over each element's atoms. What remains at 0 K is zero-point motion.

#### The strongest X-ray line, worked through

For 1 1 4, d = 3.5193 Å, so 2θ = 25.29° and sin θ/λ = 0.1421 per Å. Each element's sum is over its atoms in the calculated cell of 24, and holds their phases and thermal factors.

| Element | f (electrons) | Sum, real part | Imaginary part |
| --- | --- | --- | --- |
| H | 0.74 | −0.006 | 0.069 |
| Zn | 26.41 | 5.784 | −4.444 |
| I | 46.25 | 6.883 | 8.654 |

Adding f times each sum gives |F| = 549.5 electrons. The line's strength is |F|² times the number of equivalent reflections, 4, times the Lorentz and polarisation factor (1 + cos²2θ)/(sin²θ·cos θ) = 38.9. Neutrons have the same form without the factor 1 + cos²2θ.

#### Lines

From 2θ = 3.1° to 70°, 176 distinct reflections reach 1% of the strongest for X-rays or for neutrons. These are the 150 strongest. Reflections that overlap are listed apart.

| h k l | d (Å) | 2θ (°) | Equivalents | X-ray F (electrons) | X-ray strength (strongest = 100) | Neutron F (fm) | Neutron strength (strongest = 100) |
| --- | --- | --- | --- | --- | --- | --- | --- |
| 0 0 1 | 22.1096 | 3.99 | 2 | 27.5 | 5.3 | 7.4 | 20.5 |
| 2 0 −1 | 7.0427 | 12.56 | 2 | 81.1 | 4.6 | 9.8 | 3.7 |
| 2 0 0 | 6.8985 | 12.82 | 2 | 142.7 | 13.6 | 23.0 | 19.3 |
| 2 0 −2 | 6.5372 | 13.53 | 2 | 60.1 | 2.2 | 8.4 | 2.3 |
| 2 0 1 | 6.2069 | 14.26 | 2 | 123.4 | 8.2 | 27.1 | 21.6 |
| 2 0 −3 | 5.7044 | 15.52 | 2 | 48.7 | 1.1 | 10.1 | 2.5 |
| 2 0 −4 | 4.8707 | 18.20 | 2 | 45.1 | 0.7 | 11.5 | 2.4 |
| 1 1 −1 | 4.8330 | 18.34 | 4 | 66.6 | 2.9 | 10.7 | 4.1 |
| 1 1 1 | 4.6773 | 18.96 | 4 | 28.1 | 0.5 | 6.9 | 1.6 |
| 1 1 −2 | 4.5883 | 19.33 | 4 | 80.3 | 3.7 | 14.0 | 6.4 |
| 1 1 2 | 4.3317 | 20.49 | 4 | 85.3 | 3.7 | 14.6 | 6.1 |
| 1 1 −3 | 4.2153 | 21.06 | 4 | 81.3 | 3.2 | 17.7 | 8.5 |
| 1 1 3 | 3.9232 | 22.65 | 4 | 106.7 | 4.7 | 15.6 | 5.8 |
| 2 0 4 | 3.9122 | 22.71 | 2 | 75.3 | 1.2 | 13.2 | 2.1 |
| 1 1 −4 | 3.8028 | 23.37 | 4 | 249.2 | 24.3 | 42.2 | 39.9 |
| 4 0 −1 | 3.5288 | 25.22 | 2 | 154.0 | 3.9 | 18.6 | 3.3 |
| 4 0 −2 | 3.5214 | 25.27 | 2 | 114.5 | 2.2 | 11.2 | 1.2 |
| 1 1 4 | 3.5193 | 25.29 | 4 | 549.5 | 100.0 | 72.1 | 100.0 |
| 3 1 −1 | 3.4934 | 25.48 | 4 | 167.0 | 9.1 | 22.2 | 9.3 |
| 3 1 −2 | 3.4559 | 25.76 | 4 | 241.4 | 18.6 | 34.5 | 22.1 |
| 4 0 0 | 3.4492 | 25.81 | 2 | 126.1 | 2.5 | 17.5 | 2.8 |
| 3 1 0 | 3.4454 | 25.84 | 4 | 148.0 | 6.9 | 15.9 | 4.7 |
| 1 1 −5 | 3.4078 | 26.13 | 4 | 163.5 | 8.3 | 21.8 | 8.6 |
| 2 0 5 | 3.3973 | 26.21 | 2 | 159.2 | 3.9 | 20.6 | 3.8 |
| 3 1 −3 | 3.3405 | 26.66 | 4 | 493.4 | 72.1 | 57.2 | 56.9 |
| 3 1 1 | 3.3217 | 26.82 | 4 | 140.6 | 5.8 | 12.8 | 2.8 |
| 4 0 1 | 3.2988 | 27.01 | 2 | 287.4 | 11.9 | 16.1 | 2.2 |
| 3 1 −4 | 3.1689 | 28.14 | 4 | 104.1 | 2.9 | 17.8 | 4.9 |
| 1 1 5 | 3.1528 | 28.28 | 4 | 134.4 | 4.7 | 10.9 | 1.8 |
| 2 0 −7 | 3.1471 | 28.34 | 2 | 441.0 | 25.3 | 40.0 | 12.4 |
| 3 1 2 | 3.1448 | 28.36 | 4 | 130.5 | 4.4 | 13.1 | 2.6 |
| 4 0 2 | 3.1034 | 28.74 | 2 | 192.9 | 4.7 | 16.2 | 2.0 |
| 1 1 −6 | 3.0547 | 29.21 | 4 | 112.7 | 3.1 | 10.7 | 1.7 |
| 2 0 6 | 2.9875 | 29.88 | 2 | 218.3 | 5.5 | 23.9 | 4.0 |
| 3 1 −5 | 2.9663 | 30.10 | 4 | 129.2 | 3.8 | 19.8 | 5.4 |
| 3 1 3 | 2.9400 | 30.38 | 4 | 118.8 | 3.2 | 16.8 | 3.8 |
| 4 0 −6 | 2.8522 | 31.34 | 2 | 234.3 | 5.8 | 33.0 | 7.0 |
| 2 0 −8 | 2.7869 | 32.09 | 2 | 70.4 | 0.5 | 20.4 | 2.5 |
| 0 0 8 | 2.7637 | 32.37 | 2 | 21.1 | 0.0 | 25.1 | 3.8 |
| 3 1 −6 | 2.7544 | 32.48 | 4 | 99.0 | 1.9 | 16.3 | 3.2 |
| 3 1 4 | 2.7281 | 32.80 | 4 | 134.8 | 3.5 | 27.2 | 8.7 |
| 2 0 7 | 2.6581 | 33.69 | 2 | 193.8 | 3.4 | 17.2 | 1.7 |
| 4 0 −7 | 2.6378 | 33.96 | 2 | 144.0 | 1.8 | 29.5 | 4.8 |
| 0 2 0 | 2.6007 | 34.46 | 2 | 374.1 | 11.9 | 21.5 | 2.5 |
| 3 1 −7 | 2.5478 | 35.20 | 4 | 62.1 | 0.6 | 14.0 | 2.0 |
| 3 1 5 | 2.5228 | 35.56 | 4 | 121.3 | 2.3 | 28.5 | 8.2 |
| 2 0 −9 | 2.4951 | 35.97 | 2 | 97.0 | 0.7 | 26.7 | 3.5 |
| 5 1 −2 | 2.4846 | 36.12 | 4 | 87.7 | 1.2 | 20.7 | 4.2 |
| 5 1 −1 | 2.4762 | 36.25 | 4 | 75.5 | 0.9 | 12.9 | 1.6 |
| 5 1 −3 | 2.4620 | 36.46 | 4 | 111.7 | 1.9 | 26.3 | 6.7 |
| 2 2 −1 | 2.4397 | 36.81 | 4 | 65.6 | 0.6 | 20.7 | 4.1 |
| 2 2 0 | 2.4335 | 36.91 | 4 | 133.8 | 2.6 | 35.7 | 12.1 |
| 2 2 1 | 2.3987 | 37.46 | 4 | 86.4 | 1.1 | 18.9 | 3.3 |
| 2 0 8 | 2.3896 | 37.61 | 2 | 496.5 | 17.4 | 86.5 | 34.2 |
| 0 2 4 | 2.3533 | 38.21 | 4 | 43.5 | 0.3 | 13.6 | 1.6 |
| 6 0 −4 | 2.3120 | 38.92 | 2 | 90.9 | 0.5 | 19.9 | 1.7 |
| 6 0 0 | 2.2995 | 39.14 | 2 | 103.6 | 0.7 | 22.8 | 2.2 |
| 5 1 2 | 2.2883 | 39.34 | 4 | 88.3 | 1.0 | 17.9 | 2.7 |
| 2 0 −10 | 2.2553 | 39.94 | 2 | 120.1 | 0.9 | 27.4 | 3.1 |
| 6 0 −5 | 2.2542 | 39.96 | 2 | 274.0 | 4.6 | 51.7 | 10.9 |
| 5 1 −6 | 2.2447 | 40.14 | 4 | 108.1 | 1.4 | 18.1 | 2.7 |
| 0 2 5 | 2.2418 | 40.19 | 4 | 48.7 | 0.3 | 14.4 | 1.7 |
| 6 0 1 | 2.2369 | 40.29 | 2 | 198.7 | 2.4 | 36.4 | 5.3 |
| 2 2 −5 | 2.2059 | 40.88 | 4 | 77.9 | 0.7 | 18.3 | 2.6 |
| 5 1 3 | 2.1903 | 41.18 | 4 | 107.8 | 1.3 | 15.8 | 1.9 |
| 6 0 −6 | 2.1791 | 41.40 | 2 | 486.0 | 13.4 | 66.8 | 17.2 |
| 2 0 9 | 2.1678 | 41.63 | 2 | 221.4 | 2.8 | 27.7 | 2.9 |
| 2 2 4 | 2.1658 | 41.67 | 4 | 101.8 | 1.2 | 22.0 | 3.7 |
| 5 1 −7 | 2.1426 | 42.14 | 4 | 130.2 | 1.9 | 24.8 | 4.6 |
| 1 1 9 | 2.1274 | 42.46 | 4 | 97.3 | 1.0 | 18.4 | 2.5 |
| 4 0 7 | 2.1088 | 42.85 | 2 | 80.7 | 0.3 | 21.2 | 1.6 |
| 2 2 −6 | 2.1076 | 42.87 | 4 | 142.1 | 2.1 | 27.7 | 5.5 |
| 4 2 −1 | 2.0936 | 43.18 | 4 | 205.6 | 4.4 | 38.1 | 10.4 |
| 4 2 −2 | 2.0920 | 43.21 | 4 | 190.1 | 3.7 | 35.0 | 8.7 |
| 4 0 −10 | 2.0821 | 43.43 | 2 | 94.6 | 0.5 | 24.0 | 2.0 |
| 4 2 0 | 2.0766 | 43.55 | 4 | 131.3 | 1.8 | 24.1 | 4.1 |
| 4 2 −3 | 2.0720 | 43.65 | 4 | 143.6 | 2.1 | 24.7 | 4.3 |
| 6 0 3 | 2.0690 | 43.72 | 2 | 182.2 | 1.7 | 22.7 | 1.8 |
| 2 2 5 | 2.0651 | 43.80 | 4 | 163.0 | 2.7 | 28.5 | 5.7 |
| 4 2 1 | 2.0423 | 44.32 | 4 | 479.2 | 22.4 | 77.6 | 41.1 |
| 5 1 −8 | 2.0359 | 44.46 | 4 | 158.9 | 2.4 | 29.7 | 6.0 |
| 4 2 −4 | 2.0351 | 44.48 | 4 | 105.8 | 1.1 | 16.0 | 1.7 |
| 3 1 −10 | 2.0189 | 44.86 | 4 | 130.9 | 1.6 | 29.2 | 5.7 |
| 0 2 7 | 2.0077 | 45.12 | 4 | 111.8 | 1.2 | 25.5 | 4.3 |
| 2 2 −7 | 2.0048 | 45.19 | 4 | 535.4 | 26.8 | 84.0 | 46.5 |
| 6 0 −8 | 1.9980 | 45.35 | 2 | 143.5 | 1.0 | 23.3 | 1.8 |
| 4 2 2 | 1.9933 | 45.47 | 4 | 196.6 | 3.6 | 26.5 | 4.6 |
| 5 1 5 | 1.9777 | 45.84 | 4 | 451.3 | 18.4 | 73.1 | 34.4 |
| 2 2 6 | 1.9616 | 46.24 | 4 | 196.5 | 3.4 | 28.4 | 5.1 |
| 1 1 10 | 1.9564 | 46.37 | 4 | 131.7 | 1.5 | 26.0 | 4.3 |
| 4 0 8 | 1.9561 | 46.38 | 2 | 104.1 | 0.5 | 28.1 | 2.5 |
| 4 0 −11 | 1.9323 | 46.99 | 2 | 125.7 | 0.7 | 26.6 | 2.2 |
| 5 1 −9 | 1.9288 | 47.08 | 4 | 254.7 | 5.5 | 42.4 | 11.1 |
| 1 1 −11 | 1.9111 | 47.54 | 4 | 419.8 | 14.7 | 68.5 | 28.4 |
| 0 2 8 | 1.8940 | 48.00 | 4 | 218.4 | 3.9 | 38.3 | 8.7 |
| 7 1 −2 | 1.8822 | 48.32 | 4 | 423.3 | 14.4 | 56.3 | 18.7 |
| 3 1 −11 | 1.8766 | 48.47 | 4 | 159.2 | 2.0 | 21.0 | 2.6 |
| 7 1 −1 | 1.8690 | 48.68 | 4 | 149.3 | 1.8 | 28.0 | 4.6 |
| 7 1 −4 | 1.8681 | 48.70 | 4 | 72.6 | 0.4 | 18.2 | 1.9 |
| 2 2 7 | 1.8589 | 48.96 | 4 | 173.3 | 2.3 | 20.8 | 2.5 |
| 7 1 0 | 1.8431 | 49.41 | 4 | 70.4 | 0.4 | 16.7 | 1.6 |
| 5 1 −10 | 1.8245 | 49.95 | 4 | 286.7 | 6.1 | 43.5 | 10.5 |
| 4 0 9 | 1.8199 | 50.08 | 2 | 234.5 | 2.0 | 43.8 | 5.3 |
| 1 1 11 | 1.8087 | 50.41 | 4 | 188.7 | 2.6 | 35.6 | 7.0 |
| 4 0 −12 | 1.7987 | 50.71 | 2 | 151.0 | 0.8 | 26.5 | 1.9 |
| 2 2 8 | 1.7596 | 51.92 | 4 | 163.2 | 1.8 | 13.4 | 0.9 |
| 8 0 −1 | 1.7496 | 52.24 | 2 | 112.3 | 0.4 | 26.0 | 1.7 |
| 8 0 −5 | 1.7424 | 52.48 | 2 | 139.0 | 0.6 | 38.4 | 3.8 |
| 8 0 0 | 1.7246 | 53.06 | 2 | 146.6 | 0.7 | 28.3 | 2.0 |
| 1 3 1 | 1.7115 | 53.50 | 4 | 71.7 | 0.3 | 19.4 | 1.9 |
| 1 3 −2 | 1.7070 | 53.65 | 4 | 90.5 | 0.5 | 22.2 | 2.4 |
| 1 3 2 | 1.6928 | 54.14 | 4 | 109.7 | 0.7 | 26.2 | 3.3 |
| 1 3 −3 | 1.6856 | 54.39 | 4 | 137.5 | 1.2 | 33.7 | 5.5 |
| 1 1 12 | 1.6803 | 54.57 | 4 | 101.9 | 0.6 | 27.1 | 3.5 |
| 4 0 −13 | 1.6797 | 54.59 | 2 | 209.9 | 1.3 | 33.5 | 2.7 |
| 6 2 −6 | 1.6703 | 54.93 | 4 | 260.6 | 4.1 | 24.2 | 2.8 |
| 1 3 3 | 1.6651 | 55.11 | 4 | 106.2 | 0.7 | 22.1 | 2.3 |
| 6 2 2 | 1.6608 | 55.27 | 4 | 144.9 | 1.2 | 25.6 | 3.1 |
| 1 3 −4 | 1.6556 | 55.46 | 4 | 134.1 | 1.1 | 28.1 | 3.7 |
| 8 0 2 | 1.6494 | 55.68 | 2 | 395.0 | 4.5 | 70.7 | 11.7 |
| 7 1 −9 | 1.6467 | 55.78 | 4 | 127.0 | 0.9 | 31.6 | 4.6 |
| 1 3 4 | 1.6299 | 56.41 | 4 | 345.6 | 6.8 | 55.8 | 14.2 |
| 3 3 −2 | 1.6235 | 56.65 | 4 | 145.4 | 1.2 | 25.3 | 2.9 |
| 2 0 −14 | 1.6192 | 56.81 | 2 | 184.7 | 0.9 | 44.8 | 4.5 |
| 3 3 −3 | 1.6110 | 57.13 | 4 | 292.7 | 4.7 | 42.1 | 7.9 |
| 8 0 3 | 1.6025 | 57.46 | 2 | 232.7 | 1.5 | 38.7 | 3.3 |
| 3 3 −4 | 1.5906 | 57.93 | 4 | 96.5 | 0.5 | 21.1 | 1.9 |
| 4 0 11 | 1.5904 | 57.94 | 2 | 140.1 | 0.5 | 28.9 | 1.8 |
| 7 1 5 | 1.5886 | 58.01 | 4 | 75.3 | 0.3 | 22.6 | 2.2 |
| 7 1 −10 | 1.5861 | 58.11 | 4 | 122.1 | 0.8 | 21.9 | 2.1 |
| 4 0 −14 | 1.5736 | 58.62 | 2 | 394.1 | 4.0 | 75.7 | 12.3 |
| 7 1 6 | 1.5270 | 60.59 | 4 | 98.6 | 0.5 | 20.0 | 1.6 |
| 3 3 4 | 1.5249 | 60.68 | 4 | 93.4 | 0.4 | 22.8 | 2.1 |
| 3 1 12 | 1.5233 | 60.75 | 4 | 297.8 | 4.2 | 49.9 | 10.2 |
| 2 0 −15 | 1.5113 | 61.29 | 2 | 192.7 | 0.9 | 33.2 | 2.2 |
| 9 1 −1 | 1.4883 | 62.34 | 4 | 92.9 | 0.4 | 28.0 | 3.1 |
| 5 3 −2 | 1.4782 | 62.82 | 4 | 78.8 | 0.3 | 20.3 | 1.6 |
| 8 2 −5 | 1.4475 | 64.30 | 4 | 91.3 | 0.4 | 24.5 | 2.2 |
| 3 1 13 | 1.4337 | 65.00 | 4 | 104.4 | 0.4 | 22.1 | 1.8 |
| 8 2 −6 | 1.4313 | 65.12 | 4 | 141.7 | 0.8 | 30.0 | 3.3 |
| 9 1 −8 | 1.4299 | 65.19 | 4 | 116.5 | 0.6 | 24.7 | 2.2 |
| 0 2 13 | 1.4234 | 65.53 | 4 | 163.7 | 1.1 | 25.5 | 2.4 |
| 9 1 −9 | 1.3992 | 66.81 | 4 | 336.5 | 4.4 | 54.3 | 10.5 |
| 8 2 2 | 1.3929 | 67.15 | 4 | 219.2 | 1.8 | 31.0 | 3.4 |
| 9 1 3 | 1.3867 | 67.49 | 4 | 134.6 | 0.7 | 21.7 | 1.6 |
| 3 3 −10 | 1.3595 | 69.03 | 4 | 74.2 | 0.2 | 21.6 | 1.6 |
| 9 1 4 | 1.3516 | 69.49 | 4 | 161.5 | 0.9 | 24.7 | 2.1 |
| 0 2 14 | 1.3499 | 69.59 | 4 | 188.1 | 1.3 | 33.1 | 3.7 |
| 5 3 5 | 1.3467 | 69.78 | 4 | 300.6 | 3.2 | 55.0 | 10.1 |
| 4 2 −14 | 1.3463 | 69.80 | 4 | 180.3 | 1.2 | 22.5 | 1.7 |

### Limits

As a test, six supercells were drawn from the harmonic phonons' own distribution of displacements, with zero-point motion. This is the rms force that the harmonic constants miss in them, as a share of the whole, at the first of 100, 300 and 600 K where it passes 40%. A large share need not shift an element's mean frequency much.

| T (K) | All atoms of S3 | H | Zn | I |
| --- | --- | --- | --- | --- |
| 600 | 41% | 47% | 45% | 36% |

Texture, absorption, anomalous scattering and diffuse scattering are left out. With the force constants interpolated between the supercell's own wave vectors, S3 has imaginary modes down to 0.12i THz, which are left out of any sum that meets them. At q = (−1/4, 0, 0) in the conventional cell's reciprocal axes, interpolation gives 0.12i THz, and a supercell that holds that wave vector gives 0.14 THz. So that mode is an artefact of the interpolation. In S3 41% of the rms force at 600 K isn't harmonic, so its values at that temperature and above are rough. No separate long-range electric term is added to the phonons, so the splitting of longitudinal from transverse optical modes is missing at Γ and rough near it. Ordinary hydrogen gives neutrons a large incoherent background, and the deuteride's strengths would differ.
